# Simulated properties of CaAlSClO, polymorph S1

The nominal charges in CaAlSClO are Ca +2, Al +3, S -2, Cl -1 and O -2. A structure search gave the polymorphs and their orderings their names. “The learned potential” is the interatomic potential of that search. These logs supplement a report on the compound, whose other calculations supply the inputs that aren't derived here.

S1, an ordered state, as relaxed in r²SCAN+rVV10 with no U, in fractional coordinates:
C2; a 14.045, b 5.480, c 11.752, α 90.0, β 96.1, γ 90.0
Ca 4c 0.713 0.057 0.240
Ca 4c 0.581 0.050 0.653
Al 4c 0.713 0.469 0.047
Al 2a 0.000 0.771 0.000
Al 2a 0.000 0.242 0.000
S 4c 0.735 0.562 0.233
S 4c 0.988 0.508 0.855
Cl 4c 0.904 0.050 0.328
Cl 4c 0.888 0.559 0.569
O 4c 0.729 0.151 0.046
O 4c 0.588 0.507 0.005
Ca has 6 S/Cl/O at 2.37–2.94 Å; Al has 4 S/O at 1.74–2.23 Å.
By those neighbours, the Ca polyhedra share corners and edges with one another and form sheets; the Al polyhedra share corners and edges with one another and form sheets. All the bonds between cations and anions together form a three-dimensional network.

A calculation below may use another cell or other axes, or relax the structure again.

## Thermal expansion and heat capacity of polymorph S1

The phonons here are calculated in the learned interatomic potential that was used for the structure search.

A harmonic crystal doesn't expand. A real one does because its frequencies change with strain, so that straining it can lower the phonons' free energy at the cost of some elastic energy. Two routes are taken. The first expands to first order about the static structure, which gives every direction. The second finds the least of the free energy over several volumes, which also gives the bulk modulus against temperature, but it keeps the static shape of the cell at each volume. Neither includes the change of frequency that the phonons' own amplitudes bring.

### Polymorph S1

The structure (C2, 20 atoms) was taken from DFT and relaxed again in the learned potential, since phonons need a structure at rest in the forces that are used. Its volume went from 22.484 to 22.561 Å³ per atom, a change of 0.3%, and the furthest that an atom moved within the cell was 0.051 Å. The conventional cell is then a = 14.089, b = 5.478 and c = 11.754 Å, with α = 90.0°, β = 95.9° and γ = 90.0°.

The force constants come from moving each of the 20 atoms of the primitive cell by ±0.02 Å along three axes, in a supercell of 1580 atoms. On a mesh of 14×10×6 wave vectors, which avoids Γ, the frequencies reach 27.34 THz and average 9.05 THz. The lowest is 0.27 THz, so none is imaginary.

The mesh's modes are spread as follows, per atom of the crystal. Each mode is divided among the elements by their shares of its kinetic energy.

| Frequency (THz) | All | O | Al | S | Cl | Ca |
| --- | --- | --- | --- | --- | --- | --- |
| 0.00 to 0.91 | 0.0075 | 0.0008 | 0.0013 | 0.0016 | 0.0018 | 0.0020 |
| 0.91 to 1.82 | 0.1514 | 0.0042 | 0.0065 | 0.0123 | 0.1101 | 0.0184 |
| 1.82 to 2.73 | 0.2426 | 0.0112 | 0.0163 | 0.0364 | 0.1265 | 0.0522 |
| 2.73 to 3.65 | 0.1927 | 0.0185 | 0.0287 | 0.0387 | 0.0489 | 0.0581 |
| 3.65 to 4.56 | 0.2260 | 0.0166 | 0.0308 | 0.0629 | 0.0561 | 0.0595 |
| 4.56 to 5.47 | 0.2593 | 0.0164 | 0.0293 | 0.0872 | 0.0712 | 0.0552 |
| 5.47 to 6.38 | 0.2096 | 0.0202 | 0.0213 | 0.0379 | 0.0403 | 0.0899 |
| 6.38 to 7.29 | 0.2893 | 0.0347 | 0.0220 | 0.0420 | 0.0657 | 0.1249 |
| 7.29 to 8.20 | 0.2499 | 0.0301 | 0.0206 | 0.0364 | 0.0717 | 0.0911 |
| 8.20 to 9.11 | 0.1148 | 0.0313 | 0.0169 | 0.0385 | 0.0054 | 0.0226 |
| 9.11 to 10.02 | 0.1100 | 0.0371 | 0.0185 | 0.0385 | 0.0014 | 0.0145 |
| 10.02 to 10.94 | 0.1021 | 0.0432 | 0.0189 | 0.0337 | 0.0003 | 0.0060 |
| 10.94 to 11.85 | 0.0829 | 0.0268 | 0.0244 | 0.0290 | 0.0001 | 0.0025 |
| 11.85 to 12.76 | 0.1035 | 0.0193 | 0.0450 | 0.0383 | 0.0001 | 0.0008 |
| 12.76 to 13.67 | 0.0795 | 0.0167 | 0.0291 | 0.0329 | 0.0001 | 0.0007 |
| 13.67 to 14.58 | 0.0286 | 0.0045 | 0.0174 | 0.0063 | 0.0001 | 0.0003 |
| 14.58 to 15.49 | 0.0552 | 0.0042 | 0.0425 | 0.0082 | 0.0001 | 0.0003 |
| 15.49 to 16.40 | 0.0387 | 0.0052 | 0.0248 | 0.0084 | 0.0001 | 0.0002 |
| 16.40 to 17.31 | 0.0329 | 0.0067 | 0.0207 | 0.0052 | 0.0001 | 0.0002 |
| 17.31 to 18.23 | 0.0229 | 0.0075 | 0.0141 | 0.0012 | 0.0000 | 0.0001 |
| 18.23 to 19.14 | 0.0707 | 0.0408 | 0.0287 | 0.0012 | 0.0000 | 0.0001 |
| 19.14 to 20.05 | 0.0660 | 0.0142 | 0.0491 | 0.0025 | 0.0000 | 0.0001 |
| 20.05 to 20.96 | 0.0215 | 0.0090 | 0.0123 | 0.0002 | 0.0000 | 0.0000 |
| 20.96 to 21.87 | 0.0190 | 0.0106 | 0.0083 | 0.0001 | 0.0000 | 0.0000 |
| 21.87 to 22.78 | 0.0235 | 0.0135 | 0.0098 | 0.0001 | 0.0000 | 0.0001 |
| 22.78 to 23.69 | 0.0258 | 0.0197 | 0.0061 | 0.0000 | 0.0000 | 0.0000 |
| 23.69 to 24.60 | 0.0218 | 0.0164 | 0.0053 | 0.0001 | 0.0000 | 0.0000 |
| 24.60 to 25.52 | 0.0024 | 0.0018 | 0.0006 | 0.0000 | 0.0000 | 0.0000 |
| 25.52 to 26.43 | 0.0661 | 0.0508 | 0.0151 | 0.0001 | 0.0000 | 0.0001 |
| 26.43 to 27.34 | 0.0839 | 0.0681 | 0.0156 | 0.0001 | 0.0000 | 0.0001 |

#### Heat capacity and entropy

With x = hν/kT, a mode adds k·x²eˣ/(eˣ − 1)² to the heat capacity, k[x/(eˣ − 1) − ln(1 − e⁻ˣ)] to the entropy, and hν/2 + kT ln(1 − e⁻ˣ) to the free energy. These are averaged over the mesh, and given per atom. The mean square frequency is 126.18 THz², which corresponds to a Debye temperature of (h/k)·√(5⟨ν²⟩/3) = 696 K.

| T (K) | Free energy (meV) | Energy (meV) | Entropy (k) | Cv (k) | Cv (J/(g K)) |
| --- | --- | --- | --- | --- | --- |
| 0 | 56.12 | 56.12 | 0.0000 | 0.0000 | 0.0000 |
| 30 | 56.05 | 56.31 | 0.1026 | 0.2466 | 0.0681 |
| 40 | 55.92 | 56.59 | 0.1949 | 0.4048 | 0.1118 |
| 50 | 55.71 | 57.01 | 0.3028 | 0.5686 | 0.1570 |
| 75 | 54.73 | 58.67 | 0.6093 | 0.9620 | 0.2656 |
| 100 | 53.07 | 61.11 | 0.9331 | 1.2936 | 0.3572 |
| 125 | 50.71 | 64.19 | 1.2514 | 1.5588 | 0.4304 |
| 150 | 47.69 | 67.79 | 1.5550 | 1.7704 | 0.4888 |
| 200 | 39.77 | 76.13 | 2.1099 | 2.0818 | 0.5748 |
| 250 | 29.60 | 85.59 | 2.5989 | 2.2959 | 0.6339 |
| 300 | 17.45 | 95.83 | 3.0317 | 2.4482 | 0.6760 |
| 350 | 3.54 | 106.63 | 3.4178 | 2.5591 | 0.7066 |
| 400 | −11.94 | 117.84 | 3.7652 | 2.6416 | 0.7294 |
| 450 | −28.86 | 129.36 | 4.0801 | 2.7041 | 0.7466 |
| 500 | −47.07 | 141.12 | 4.3676 | 2.7523 | 0.7599 |
| 600 | −86.95 | 165.15 | 4.8759 | 2.8200 | 0.7786 |
| 700 | −130.90 | 189.65 | 5.3141 | 2.8639 | 0.7907 |
| 800 | −178.38 | 214.47 | 5.6986 | 2.8938 | 0.7990 |
| 900 | −228.99 | 239.50 | 6.0407 | 2.9149 | 0.8048 |
| 1000 | −282.39 | 264.69 | 6.3487 | 2.9304 | 0.8091 |

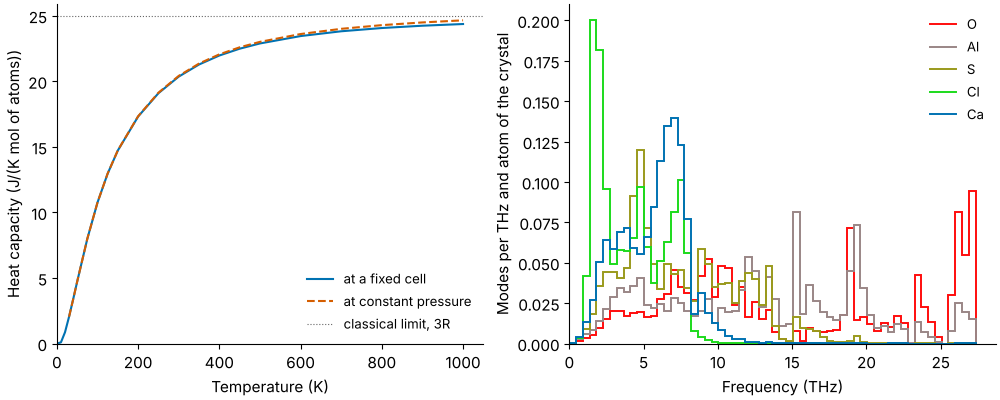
The lattice's heat capacity in S1 (left), and the density of the phonons from which it comes, divided among the elements by their shares of each mode's kinetic energy (right).

#### Stiffness

The cell was strained by ±0.6% in each of the six Voigt directions, with shears as engineering strains, and its atoms were relaxed each time. x, y and z are the Cartesian axes in which the conventional cell's unit vectors are a = (1.000, 0.000, 0.000), b = (0.000, 1.000, 0.000), c = (−0.102, 0.000, 0.995). Stresses are in GPa, and positive in tension.

| Strain | xx | yy | zz | yz | xz | xy | Energy (meV/atom) | Largest shift (Å) |
| --- | --- | --- | --- | --- | --- | --- | --- | --- |
| +xx | 0.423 | 0.138 | 0.152 | 0.000 | 0.002 | 0.000 | 0.179 | 0.017 |
| −xx | −0.424 | −0.137 | −0.157 | 0.000 | −0.001 | 0.000 | 0.179 | 0.017 |
| +yy | 0.137 | 0.749 | 0.138 | 0.000 | −0.026 | 0.000 | 0.318 | 0.016 |
| −yy | −0.138 | −0.774 | −0.145 | 0.000 | 0.027 | 0.000 | 0.325 | 0.017 |
| +zz | 0.150 | 0.139 | 0.391 | 0.000 | −0.051 | 0.000 | 0.166 | 0.017 |
| −zz | −0.159 | −0.144 | −0.404 | 0.000 | 0.056 | 0.000 | 0.170 | 0.017 |
| +yz | 0.001 | 0.000 | 0.001 | 0.051 | 0.000 | 0.000 | 0.022 | 0.017 |
| −yz | 0.001 | 0.000 | 0.001 | −0.051 | 0.000 | 0.000 | 0.022 | 0.017 |
| +xz | 0.002 | −0.027 | −0.054 | 0.000 | 0.096 | 0.000 | 0.041 | 0.012 |
| −xz | −0.002 | 0.026 | 0.054 | 0.000 | −0.096 | 0.000 | 0.041 | 0.012 |
| +xy | 0.001 | 0.001 | 0.000 | 0.000 | 0.000 | 0.106 | 0.045 | 0.008 |
| −xy | 0.001 | 0.001 | 0.000 | 0.000 | 0.000 | −0.106 | 0.045 | 0.008 |

Each column of the stiffness is the difference between two such stresses over 0.012. So C₁₁ = (0.423 − (−0.424))/0.012 = 70.6 GPa. Making the matrix symmetric and giving it the relaxed structure's symmetry changes no entry by more than 0.1 GPa.

| C (GPa) | xx | yy | zz | yz | xz | xy |
| --- | --- | --- | --- | --- | --- | --- |
| xx | 70.6 | 22.9 | 25.8 | 0.0 | 0.3 | 0.0 |
| yy | 22.9 | 126.9 | 23.5 | 0.0 | −4.5 | 0.0 |
| zz | 25.8 | 23.5 | 66.3 | 0.0 | −8.9 | 0.0 |
| yz | 0.0 | 0.0 | 0.0 | 8.5 | 0.0 | 0.1 |
| xz | 0.3 | −4.5 | −8.9 | 0.0 | 16.0 | 0.0 |
| xy | 0.0 | 0.0 | 0.0 | 0.1 | 0.0 | 17.7 |

Its least eigenvalue is 8.5 GPa, so it resists every strain. Its inverse is the compliance S, and one over the sum of S's upper left nine entries is the static bulk modulus under even pressure, 41.2 GPa.

#### Grüneisen parameters

The force constants were calculated again in each of the twelve strained cells. A mode with eigenvector e and angular frequency ω then has γᵢ = −⟨e|∂D/∂εᵢ|e⟩/(2ω²) = −∂ln ω/∂εᵢ, where D is the dynamical matrix, and its volume parameter is the mean of γ along x, y and z. The optical modes at Γ are these. Each tensor is given the relaxed structure's symmetry, since a supercell can have less. Modes within 0.005 THz share their mean. No separate long-range electric term is added to the phonons, so the splitting of longitudinal from transverse optical modes is missing at Γ and rough near it.

| Mode | THz | Mostly | γ xx | γ yy | γ zz | γ volume |
| --- | --- | --- | --- | --- | --- | --- |
| 4 | 1.65 | Cl 76% | 1.01 | −1.09 | 0.96 | 0.29 |
| 5 | 1.73 | Cl 90% | −1.34 | −1.11 | −4.13 | −2.20 |
| 6 | 1.80 | Cl 45% | −0.47 | −0.68 | −2.01 | −1.06 |
| 7 | 1.95 | Cl 75% | 0.33 | −2.28 | 0.45 | −0.50 |
| 8 | 2.09 | Cl 73% | −0.19 | −1.75 | −0.78 | −0.91 |
| 9 | 2.20 | Cl 46% | −0.51 | −0.81 | −0.27 | −0.53 |
| 10 | 2.45 | Al 28% | 0.09 | −0.19 | 0.22 | 0.04 |
| 11 | 2.73 | Cl 40% | −0.72 | −0.49 | −1.15 | −0.78 |
| 12 | 3.42 | Ca 53% | −0.26 | 0.21 | −0.36 | −0.13 |
| 13 | 3.52 | Cl 32% | 0.49 | −0.07 | 0.34 | 0.25 |
| 14 | 3.81 | Ca 37% | 0.14 | −0.07 | 0.30 | 0.13 |
| 15 | 3.83 | Ca 46% | −0.06 | 0.09 | 0.13 | 0.06 |
| 16 | 4.07 | Ca 39% | 0.26 | 0.22 | 1.11 | 0.53 |
| 17 | 4.22 | S 47% | −0.27 | −0.45 | 0.23 | −0.17 |
| 18 | 4.47 | Cl 34% | 0.39 | −0.29 | 0.42 | 0.17 |
| 19 | 4.60 | Cl 37% | 1.10 | −0.17 | 1.56 | 0.83 |
| 20 | 4.69 | S 38% | 0.63 | 0.16 | 1.74 | 0.85 |
| 21 | 4.71 | S 48% | −0.20 | −1.82 | −0.30 | −0.77 |
| 22 | 5.08 | Cl 49% | 0.64 | 0.26 | −0.01 | 0.30 |
| 23 | 5.28 | S 39% | 0.97 | −0.15 | −0.03 | 0.26 |
| 24 | 5.96 | S 46% | 0.71 | 0.16 | 1.22 | 0.70 |
| 25 | 6.06 | Ca 60% | 1.68 | 0.20 | 2.22 | 1.37 |
| 26 | 6.20 | Ca 55% | 1.26 | 0.47 | 2.38 | 1.37 |
| 27 | 6.41 | Ca 61% | 1.37 | −0.45 | 1.48 | 0.80 |
| 28 | 6.54 | Ca 50% | 1.48 | −0.07 | 1.01 | 0.80 |
| 29 | 6.94 | Ca 46% | 1.07 | 1.01 | 0.80 | 0.96 |
| 30 | 7.10 | Al 70% | −0.96 | −1.25 | 0.12 | −0.70 |
| 31 | 7.18 | Cl 52% | 0.61 | 6.15 | 0.66 | 2.47 |
| 32 | 7.22 | Cl 60% | 0.34 | 7.23 | 0.43 | 2.66 |
| 33 | 7.37 | Ca 47% | 1.43 | 1.47 | 1.59 | 1.50 |
| 34 | 7.38 | Ca 50% | 0.48 | 0.54 | 1.07 | 0.70 |
| 35 | 7.58 | Cl 64% | 1.75 | 1.60 | 4.02 | 2.46 |
| 36 | 7.77 | Cl 50% | 1.76 | 1.47 | 4.78 | 2.67 |
| 37 | 7.99 | O 58% | 0.78 | 0.57 | 0.39 | 0.58 |
| 38 | 8.78 | O 32% | 0.32 | 2.98 | 0.45 | 1.25 |
| 39 | 9.26 | S 42% | 0.49 | 2.80 | 0.38 | 1.22 |
| 40 | 9.41 | O 37% | 0.25 | 2.33 | 0.37 | 0.98 |
| 41 | 9.86 | S 47% | 0.39 | 1.35 | 0.38 | 0.71 |
| 42 | 9.97 | O 65% | 0.16 | 0.61 | 0.35 | 0.38 |
| 43 | 10.97 | Al 51% | 0.12 | 0.67 | 0.45 | 0.41 |
| 44 | 11.61 | S 39% | 0.59 | 0.65 | 0.65 | 0.63 |
| 45 | 11.86 | Al 49% | 0.36 | 1.16 | 0.88 | 0.80 |
| 46 | 11.91 | S 69% | 0.63 | 0.80 | 0.94 | 0.79 |
| 47 | 12.04 | S 48% | 0.30 | 0.36 | 0.65 | 0.44 |
| 48 | 13.51 | O 38% | 0.58 | 0.81 | 0.51 | 0.63 |
| 49 | 13.71 | Al 64% | 0.53 | 0.12 | 0.24 | 0.29 |
| 50 | 15.45 | Al 80% | 0.89 | 0.61 | 0.51 | 0.67 |
| 51 | 16.04 | Al 67% | 0.61 | 0.92 | 0.34 | 0.62 |
| 52 | 17.07 | Al 64% | 0.35 | 0.91 | 0.26 | 0.51 |
| 53 | 18.72 | O 77% | 0.98 | 1.00 | 0.27 | 0.75 |
| 54 | 19.64 | Al 82% | 0.50 | 0.99 | 0.35 | 0.61 |
| 55 | 20.40 | Al 66% | 0.64 | 0.84 | 0.22 | 0.57 |
| 56 | 20.40 | O 57% | 0.64 | 0.84 | 0.22 | 0.57 |
| 57 | 23.22 | O 77% | 1.26 | 0.99 | 0.33 | 0.86 |
| 58 | 25.97 | O 83% | 0.44 | 0.51 | 0.35 | 0.43 |
| 59 | 26.08 | O 70% | 0.43 | 0.55 | 0.38 | 0.45 |
| 60 | 27.19 | O 88% | 1.48 | 0.51 | 0.24 | 0.74 |

Over the whole mesh, with the branches numbered by frequency at each wave vector:

| Branch | Range (THz) | Mean γ | Its standard deviation | Heat capacity at 300 K (k) | Mostly |
| --- | --- | --- | --- | --- | --- |
| 1 | 0.27 to 1.60 | −2.09 | 1.10 | 0.996 | Cl 69% |
| 2 | 0.37 to 1.67 | −1.89 | 1.18 | 0.996 | Cl 75% |
| 3 | 0.56 to 2.17 | −0.78 | 0.60 | 0.993 | Cl 60% |
| 4 | 1.48 to 2.30 | −0.66 | 0.51 | 0.992 | Cl 70% |
| 5 | 1.68 to 2.47 | −0.45 | 0.44 | 0.991 | Cl 66% |
| 6 | 1.73 to 2.63 | −0.45 | 0.36 | 0.989 | Cl 52% |
| 7 | 1.91 to 2.83 | −0.37 | 0.24 | 0.988 | Cl 49% |
| 8 | 1.98 to 3.03 | −0.51 | 0.34 | 0.985 | Cl 30% |
| 9 | 2.21 to 3.25 | −0.43 | 0.32 | 0.983 | Ca 31% |
| 10 | 2.47 to 3.62 | −0.24 | 0.32 | 0.980 | Ca 30% |
| 11 | 2.66 to 3.78 | −0.05 | 0.27 | 0.976 | Ca 29% |
| 12 | 2.96 to 3.94 | 0.07 | 0.27 | 0.973 | Ca 30% |
| 13 | 3.09 to 4.32 | 0.24 | 0.29 | 0.969 | Ca 30% |
| 14 | 3.25 to 4.47 | 0.39 | 0.31 | 0.966 | Cl 28% |
| 15 | 3.72 to 4.73 | 0.40 | 0.30 | 0.962 | S 28% |
| 16 | 3.96 to 4.83 | 0.49 | 0.37 | 0.960 | Cl 29% |
| 17 | 4.05 to 5.05 | 0.50 | 0.36 | 0.957 | S 32% |
| 18 | 4.17 to 5.17 | 0.61 | 0.35 | 0.954 | S 36% |
| 19 | 4.48 to 5.49 | 0.65 | 0.53 | 0.950 | S 31% |
| 20 | 4.58 to 5.57 | 0.63 | 0.57 | 0.948 | S 32% |
| 21 | 4.76 to 5.70 | 0.84 | 0.37 | 0.944 | Ca 32% |
| 22 | 5.06 to 5.86 | 0.81 | 0.38 | 0.940 | S 29% |
| 23 | 5.20 to 6.08 | 0.94 | 0.36 | 0.935 | Ca 33% |
| 24 | 5.41 to 6.25 | 1.03 | 0.40 | 0.930 | Ca 39% |
| 25 | 5.69 to 6.36 | 1.05 | 0.38 | 0.924 | Ca 47% |
| 26 | 6.11 to 6.58 | 0.92 | 0.30 | 0.919 | Ca 42% |
| 27 | 6.33 to 6.84 | 0.95 | 0.22 | 0.915 | Ca 46% |
| 28 | 6.42 to 6.92 | 1.02 | 0.22 | 0.912 | Ca 50% |
| 29 | 6.63 to 7.02 | 1.02 | 0.22 | 0.906 | Ca 43% |
| 30 | 6.79 to 7.16 | 1.13 | 0.31 | 0.902 | Ca 42% |
| 31 | 6.98 to 7.32 | 1.43 | 0.47 | 0.898 | Ca 40% |
| 32 | 7.17 to 7.42 | 1.63 | 0.49 | 0.894 | Ca 37% |
| 33 | 7.25 to 7.59 | 1.39 | 0.30 | 0.890 | Ca 38% |
| 34 | 7.43 to 7.74 | 1.82 | 0.47 | 0.885 | Ca 38% |
| 35 | 7.59 to 7.98 | 1.79 | 0.45 | 0.881 | Ca 35% |
| 36 | 7.65 to 8.26 | 1.48 | 0.32 | 0.876 | Ca 38% |
| 37 | 7.80 to 8.76 | 1.02 | 0.29 | 0.868 | O 26% |
| 38 | 8.10 to 9.00 | 0.96 | 0.27 | 0.854 | S 35% |
| 39 | 8.52 to 9.35 | 0.96 | 0.43 | 0.844 | S 40% |
| 40 | 9.04 to 9.61 | 0.63 | 0.23 | 0.833 | O 35% |
| 41 | 9.37 to 10.18 | 0.86 | 0.19 | 0.821 | S 40% |
| 42 | 9.97 to 10.70 | 0.54 | 0.14 | 0.803 | O 40% |
| 43 | 10.20 to 11.37 | 0.46 | 0.13 | 0.787 | O 37% |
| 44 | 10.55 to 11.66 | 0.49 | 0.12 | 0.773 | O 38% |
| 45 | 11.21 to 12.09 | 0.56 | 0.15 | 0.752 | Al 38% |
| 46 | 11.86 to 12.46 | 0.69 | 0.11 | 0.736 | Al 53% |
| 47 | 12.09 to 13.04 | 0.58 | 0.06 | 0.721 | S 40% |
| 48 | 12.86 to 13.49 | 0.56 | 0.11 | 0.697 | S 41% |
| 49 | 13.46 to 14.63 | 0.47 | 0.11 | 0.676 | Al 53% |
| 50 | 14.89 to 15.46 | 0.65 | 0.01 | 0.625 | Al 79% |
| 51 | 15.40 to 16.65 | 0.63 | 0.04 | 0.594 | Al 64% |
| 52 | 16.51 to 18.27 | 0.62 | 0.07 | 0.548 | Al 62% |
| 53 | 18.33 to 18.80 | 0.72 | 0.05 | 0.499 | O 65% |
| 54 | 18.83 to 19.64 | 0.61 | 0.04 | 0.480 | Al 73% |
| 55 | 19.22 to 20.59 | 0.59 | 0.03 | 0.459 | Al 65% |
| 56 | 20.52 to 22.48 | 0.57 | 0.01 | 0.399 | O 55% |
| 57 | 23.23 to 24.75 | 0.84 | 0.02 | 0.337 | O 76% |
| 58 | 25.72 to 26.34 | 0.45 | 0.04 | 0.278 | O 78% |
| 59 | 26.10 to 26.82 | 0.45 | 0.02 | 0.267 | O 73% |
| 60 | 27.10 to 27.34 | 0.69 | 0.04 | 0.251 | O 86% |

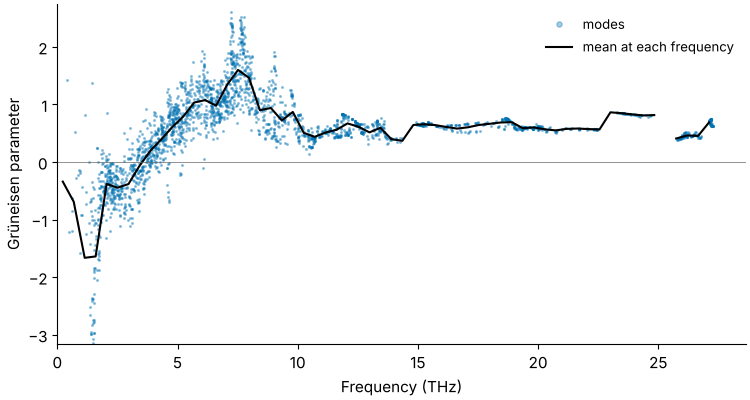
The volume Grüneisen parameters of 2,500 modes of S1 picked at random from the mesh, of which 13 lie outside the plot. A positive one softens as the crystal swells. Modes with a negative one hold 22.3% of the heat capacity at 300 K.

#### Expansion to first order

Warming at a fixed cell builds up a thermal pressure, positive in compression, whose slope with temperature is Σ c·γᵢ/V over the modes, where c is a mode's heat capacity. Letting the cell yield turns that into α = S·Σ c·γ/V. At 300 K, Cv = 2.4482 k per atom and V = 22.561 Å³ per atom, so Cv/V = 1.4982 MPa/K.

| Direction | γ, weighted by heat capacity | Thermal pressure's slope (MPa/K) | α (10⁻⁶/K) |
| --- | --- | --- | --- |
| xx | 0.411 | 0.616 | 3.71 |
| yy | 0.489 | 0.733 | 3.48 |
| zz | 0.528 | 0.791 | 10.52 |
| yz | 0.000 | 0.000 | 0.00 |
| xz | 0.028 | 0.043 | 9.43 |
| xy | 0.000 | 0.000 | 0.00 |

The first three add up to a volume coefficient of 17.7×10⁻⁶/K, and the shears are engineering strains. The tensor's principal values are 1.3, 3.5, 12.9×10⁻⁶/K. Zero-point motion alone swells the static cell by 0.61% in volume. The heat capacity at constant pressure adds T·V·α·C·α, which is 0.0066 k per atom at 300 K.

| T (K) | γ = αBV/Cv | α along a (10⁻⁶/K) | along b | along c | α volume | Volume over the static one (%) | Cp (J/(K mol of atoms)) |
| --- | --- | --- | --- | --- | --- | --- | --- |
| 30 | −0.546 | −0.02 | −1.49 | −0.85 | −2.00 | 0.605 | 2.050 |
| 40 | −0.334 | −0.04 | −1.88 | −0.60 | −2.01 | 0.603 | 3.366 |
| 50 | −0.158 | 0.04 | −1.97 | −0.03 | −1.33 | 0.601 | 4.728 |
| 75 | 0.135 | 0.51 | −1.41 | 2.01 | 1.93 | 0.601 | 8.000 |
| 100 | 0.285 | 1.03 | −0.46 | 3.99 | 5.47 | 0.611 | 10.759 |
| 125 | 0.364 | 1.49 | 0.42 | 5.54 | 8.42 | 0.628 | 12.967 |
| 150 | 0.409 | 1.90 | 1.16 | 6.70 | 10.75 | 0.652 | 14.731 |
| 200 | 0.455 | 2.62 | 2.25 | 8.17 | 14.06 | 0.715 | 17.334 |
| 250 | 0.476 | 3.22 | 2.98 | 9.00 | 16.23 | 0.791 | 19.128 |
| 300 | 0.488 | 3.71 | 3.48 | 9.50 | 17.72 | 0.876 | 20.411 |
| 350 | 0.494 | 4.11 | 3.84 | 9.81 | 18.78 | 0.968 | 21.350 |
| 400 | 0.499 | 4.42 | 4.10 | 10.02 | 19.56 | 1.063 | 22.052 |
| 450 | 0.502 | 4.66 | 4.29 | 10.17 | 20.14 | 1.163 | 22.588 |
| 500 | 0.504 | 4.86 | 4.44 | 10.27 | 20.58 | 1.265 | 23.005 |
| 600 | 0.506 | 5.14 | 4.64 | 10.41 | 21.20 | 1.474 | 23.601 |
| 700 | 0.508 | 5.33 | 4.77 | 10.50 | 21.60 | 1.688 | 23.999 |
| 800 | 0.509 | 5.46 | 4.86 | 10.55 | 21.87 | 1.905 | 24.279 |
| 900 | 0.510 | 5.55 | 4.92 | 10.59 | 22.06 | 2.125 | 24.486 |
| 1000 | 0.510 | 5.62 | 4.96 | 10.62 | 22.20 | 2.346 | 24.646 |

Under 30 K the mesh is too coarse for the few modes that count.

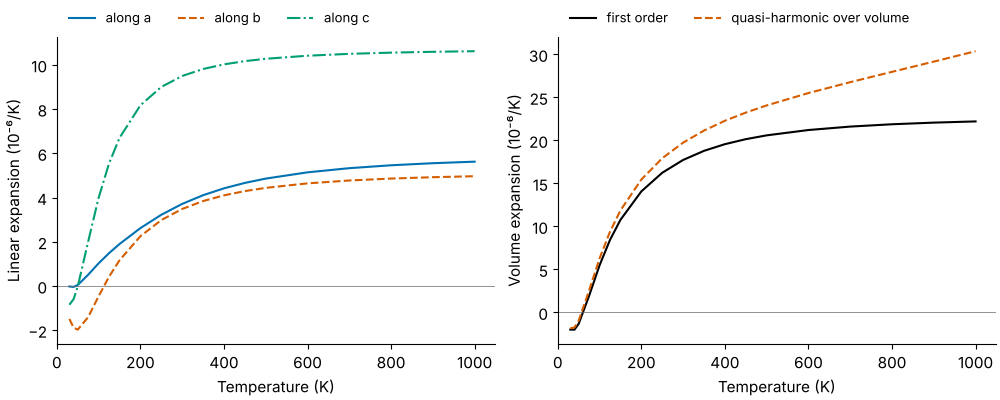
The coefficients of thermal expansion of S1, along the conventional cell's axes to first order (left) and of its volume (right). The quasi-harmonic curve ends where its least free energy leaves the volumes in the fit, or at 1,000 K.

#### The quasi-harmonic approximation over volume

At each of these volumes the cell's shape and the atoms were relaxed in the static potential, and the phonons were calculated again. Energies are in meV per atom, the static one being measured from the static minimum.

| Change (%) | Volume (Å³/atom) | Static energy | Static pressure (GPa) | Lowest mode (THz) | Mean (THz) | Phonons' free energy at 0 K | 300 K | 600 K | 900 K | In the fit |
| --- | --- | --- | --- | --- | --- | --- | --- | --- | --- | --- |
| −3.5 | 21.771 | 3.68 | 1.519 | 0.26 | 9.243 | 57.34 | 19.16 | −84.10 | −224.89 | yes |
| −2.0 | 22.109 | 1.19 | 0.850 | 0.25 | 9.159 | 56.82 | 18.44 | −85.29 | −226.60 | yes |
| −1.0 | 22.335 | 0.29 | 0.419 | 0.27 | 9.103 | 56.47 | 17.96 | −86.10 | −227.77 | yes |
| 0.0 | 22.561 | 0.00 | 0.000 | 0.26 | 9.046 | 56.12 | 17.45 | −86.95 | −228.99 | yes |
| 1.0 | 22.786 | 0.29 | −0.406 | 0.27 | 8.989 | 55.76 | 16.94 | −87.82 | −230.24 | yes |
| 2.0 | 23.012 | 1.14 | −0.797 | 0.27 | 8.932 | 55.41 | 16.41 | −88.71 | −231.53 | yes |
| 3.5 | 23.350 | 3.42 | −1.355 | 0.28 | 8.846 | 54.88 | 15.59 | −90.11 | −233.57 | yes |
| 5.0 | 23.689 | 6.84 | −1.877 | 0.28 | 8.761 | 54.35 | 14.73 | −91.60 | −235.73 | yes |
| 7.0 | 24.140 | 13.03 | −2.514 | 0.28 | 8.649 | 53.65 | 13.55 | −93.67 | −238.74 | yes |
| 9.5 | 24.704 | 23.13 | −3.205 | 0.28 | 8.512 | 52.80 | 11.94 | −96.55 | −242.96 | yes |

The static energy is fitted by a third-order Birch–Murnaghan curve, which gives the calculated pressures within 0.04 GPa, and the phonons' free energy by a parabola, which misses it at 300 K by at most 0.020 meV per atom. Their sum F is least at the equilibrium volume. There B = V·∂²F/∂V², α = (∂s/∂V)/B with s the entropy, and Cp = Cv + T·V·B·α².

| T (K) | Volume (Å³/atom) | B (GPa) | α volume (10⁻⁶/K) | The same to first order | Cp (J/(K mol of atoms)) |
| --- | --- | --- | --- | --- | --- |
| 0 | 22.6941 | 40.5 | 0.0 | 0.0 | 0.000 |
| 50 | 22.6926 | 40.5 | −1.0 | −1.3 | 4.739 |
| 75 | 22.6934 | 40.4 | 2.5 | 1.9 | 8.035 |
| 100 | 22.6956 | 40.3 | 6.3 | 5.5 | 10.803 |
| 125 | 22.7007 | 40.1 | 9.4 | 8.4 | 13.013 |
| 150 | 22.7066 | 40.0 | 11.8 | 10.8 | 14.778 |
| 200 | 22.7220 | 39.7 | 15.4 | 14.1 | 17.379 |
| 250 | 22.7410 | 39.4 | 17.9 | 16.2 | 19.173 |
| 300 | 22.7623 | 39.0 | 19.7 | 17.7 | 20.456 |
| 350 | 22.7858 | 38.7 | 21.1 | 18.8 | 21.397 |
| 400 | 22.8107 | 38.3 | 22.3 | 19.6 | 22.102 |
| 450 | 22.8364 | 38.0 | 23.2 | 20.1 | 22.641 |
| 500 | 22.8635 | 37.6 | 24.1 | 20.6 | 23.063 |
| 600 | 22.9207 | 36.9 | 25.5 | 21.2 | 23.671 |
| 700 | 22.9801 | 36.1 | 26.8 | 21.6 | 24.086 |
| 800 | 23.0431 | 35.3 | 28.0 | 21.9 | 24.388 |
| 900 | 23.1091 | 34.6 | 29.2 | 22.1 | 24.624 |
| 1000 | 23.1780 | 33.8 | 30.4 | 22.2 | 24.817 |

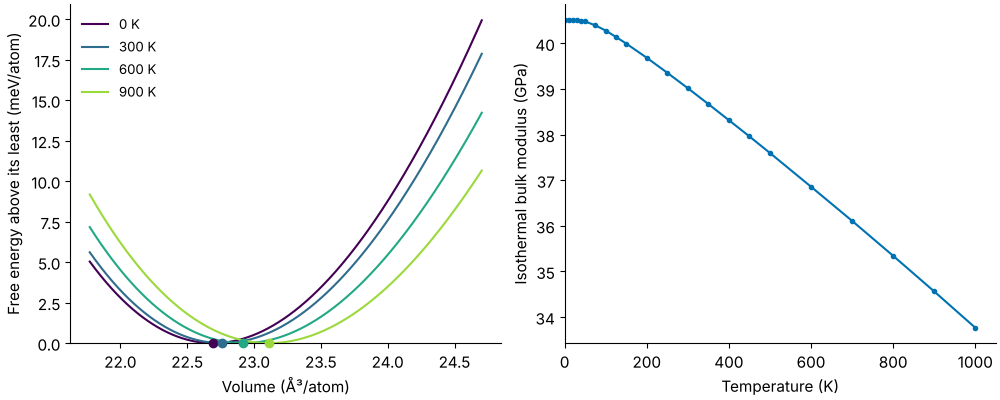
The fitted quasi-harmonic free energy of S1 against volume, each curve measured from its own lowest value, with a dot on each minimum that lies inside the range (left). The bulk modulus is the curvature at the minimum (right).

#### Error bars

The first-order calculation was repeated with a supercell of 840 atoms, a mesh of 10×8×4 and strains of ±1.0%. Its lowest mode is 0.35 THz. At 300 K the two runs give the following.

| Run | α along a (10⁻⁶/K) | along b | along c | α volume | γ = αBV/Cv | Static B (GPa) | Cp (J/(K mol of atoms)) | Entropy (J/(K mol of atoms)) |
| --- | --- | --- | --- | --- | --- | --- | --- | --- |
| Main | 3.71 | 3.48 | 9.50 | 17.72 | 0.49 | 41.23 | 20.41 | 25.21 |
| Repeated | 3.77 | 3.58 | 9.35 | 17.76 | 0.49 | 41.23 | 20.41 | 25.21 |

The fit over volume was repeated without an outer volume.

| Fit | B (GPa) | α volume (10⁻⁶/K) |
| --- | --- | --- |
| All volumes | 39.02 | 19.73 |
| Without the smallest | 39.34 | 19.33 |
| Without the largest | 39.09 | 19.71 |

| Value | Source | Arithmetic | Change |
| --- | --- | --- | --- |
| Volume expansion, first order (10⁻⁶/K) | supercell, mesh and strain | 17.76 − 17.72 | 0.04 |
| Volume expansion, first order (10⁻⁶/K) | the two theories | 19.73 − 17.72 | 2.01 |
| Volume expansion, quasi-harmonic over volume (10⁻⁶/K) | the two theories | 17.72 − 19.73 | −2.01 |
| Volume expansion, quasi-harmonic over volume (10⁻⁶/K) | the fit's range | 19.33 − 19.73 | −0.40 |
| Grüneisen parameter, αBV/Cv | supercell, mesh and strain | 0.49 − 0.49 | 0.00 |
| Grüneisen parameter, αBV/Cv | the two theories | 2.01 × 0.0275, which is BV/Cv in 10⁶ K | 0.06 |
| Cp (J/(K mol of atoms)) | supercell, mesh and strain | 20.41 − 20.41 | 0.00 |
| Cp (J/(K mol of atoms)) | the expansion's bar | 2 × 2.01/17.72 × 0.06, which is Cp − Cv | 0.01 |
| Vibrational entropy (J/(K mol of atoms)) | supercell, mesh and strain | 25.21 − 25.21 | 0.00 |
| Static bulk modulus (GPa) | supercell, mesh and strain | 41.23 − 41.23 | 0.00 |
| Bulk modulus, quasi-harmonic over volume (GPa) | the fit's range | 39.34 − 39.02 | 0.32 |

A value's bar is the root of the sum of the squares of its changes, and at least one in the last place that is printed.

### The polymorph's values

| At 300 K | Value | Error bar | The bar covers |
| --- | --- | --- | --- |
| Volume expansion, first order (10⁻⁶/K) | 17.7 | ±2.0 | supercell, mesh and strain; the two theories |
| Volume expansion, quasi-harmonic over volume (10⁻⁶/K) | 19.7 | ±2.0 | the two theories; the fit's range |
| Grüneisen parameter, αBV/Cv | 0.49 | ±0.06 | supercell, mesh and strain; the two theories |
| Cp (J/(K mol of atoms)) | 20.41 | ±0.01 | supercell, mesh and strain; the expansion's bar |
| Vibrational entropy (J/(K mol of atoms)) | 25.21 | ±0.01 | supercell, mesh and strain |
| Static bulk modulus (GPa) | 41.2 | ±0.1 | supercell, mesh and strain |
| Bulk modulus, quasi-harmonic over volume (GPa) | 39.0 | ±0.3 | the fit's range |
| Cp (J/(g K)) | 0.678 | ±0.001 | supercell, mesh and strain; the expansion's bar |
| Debye temperature of the hot limit, from the mean square frequency (K) | 696 | not calculated | nothing |

The linear expansion of S1 at 300 K, to first order and in 10⁻⁶/K, is:

| Run | Along a | Along b | Along c | Least principal value | Middle | Greatest |
| --- | --- | --- | --- | --- | --- | --- |
| Main | 3.7 | 3.5 | 9.5 | 1.3 | 3.5 | 12.9 |
| Repeated with other settings | 3.8 | 3.6 | 9.4 | 1.2 | 3.6 | 13.0 |

As a test, six supercells were drawn from the harmonic phonons' own distribution of displacements, with zero-point motion. This is the rms force that the harmonic constants miss in them, as a share of the whole, at the first of 100, 300 and 600 K where it passes 40%. The test's supercell is smaller than the phonons', and has harmonic constants of its own. A large share need not shift an element's mean frequency much.

| T (K) | All atoms of S1 | O | Al | S | Cl | Ca |
| --- | --- | --- | --- | --- | --- | --- |
| 600 | 27% | 24% | 23% | 26% | 40% | 37% |

No bar covers anharmonicity beyond the quasi-harmonic level or the functional's error. For Cl in S1 40% of the rms force isn't harmonic at 600 K, so that element's motion is rough from there. No separate long-range electric term is added to the phonons, so the splitting of longitudinal from transverse optical modes is missing at Γ and rough near it. Values above room temperature assume that the phase survives.

## Inelastic neutron scattering of polymorph S1

The phonons here are calculated in the learned interatomic potential that was used for the structure search.

A neutron that creates a phonon loses that phonon's energy, so the scattering at each momentum transfer Q maps the spectrum. For one mode of angular frequency ω and eigenvector e, the strength is |Σ b·exp(−Q·U·Q/2)·(Q·e)/√m|²·(n + 1)·ħ/(2ω). Σ runs over the primitive cell's N atoms, b is the natural element's coherent scattering length in pymatgen's table, U the atom's mean square displacement, m its mass and n the mode's occupation. The dynamical matrix is taken at Q with the atoms' positions in its phases, so e already holds the phase factor through which the atoms interfere. S(Q, E) is the sum of the strengths in an energy bin, averaged over the directions of Q, and divided by N and by the bin's width. Modes under 0.1 THz are left out.

### Polymorph S1

The phonons are the learned potential's, from a supercell of 1580 atoms. In each of 40 shells of Q, 0.25 1/Å thick, 100 vectors were drawn at random. The table gives S(Q, E) in thousandths of fm² per meV and atom, averaged over ranges of Q in 1/Å. Empty rows are skipped. Below the optical modes the scattering comes from few of the vectors, and is the least sure. Warming fills the low modes, but its thermal factor also weakens every one-phonon line, so the warm spectrum can lie under the cold one at high energies.

| Energy (meV) | 20 K, Q 0 to 2 | 20 K, Q 2 to 4 | 20 K, Q 4 to 6 | 20 K, Q 6 to 8 | 20 K, Q 8 to 10 | 300 K, Q 2 to 10 |
| --- | --- | --- | --- | --- | --- | --- |
| 0.0 to 2.6 | 0.4 | 6.5 | 11.4 | 22.6 | 91.3 | 157.6 |
| 2.6 to 5.2 | 1.9 | 17.0 | 32.3 | 62.7 | 74.2 | 151.2 |
| 5.2 to 7.8 | 17.2 | 124.6 | 293.4 | 515.8 | 710.3 | 535.3 |
| 7.8 to 10.5 | 10.4 | 78.4 | 203.9 | 353.1 | 467.6 | 321.8 |
| 10.5 to 13.1 | 3.0 | 31.0 | 85.1 | 144.1 | 214.1 | 161.8 |
| 13.1 to 15.7 | 2.0 | 26.3 | 69.9 | 118.6 | 174.9 | 117.5 |
| 15.7 to 18.3 | 2.1 | 23.4 | 64.0 | 108.7 | 161.0 | 96.2 |
| 18.3 to 20.9 | 3.0 | 27.1 | 71.6 | 122.4 | 177.1 | 94.7 |
| 20.9 to 23.5 | 2.6 | 17.2 | 44.0 | 80.3 | 112.0 | 57.5 |
| 23.5 to 26.1 | 2.2 | 13.6 | 36.7 | 61.3 | 94.6 | 45.4 |
| 26.1 to 28.7 | 3.1 | 17.3 | 42.5 | 75.9 | 117.3 | 52.4 |
| 28.7 to 31.4 | 3.5 | 18.7 | 51.5 | 90.2 | 132.5 | 58.0 |
| 31.4 to 34.0 | 2.8 | 15.6 | 38.8 | 70.3 | 106.6 | 42.7 |
| 34.0 to 36.6 | 0.7 | 4.6 | 12.1 | 21.1 | 31.4 | 14.8 |
| 36.6 to 39.2 | 1.0 | 6.1 | 16.2 | 29.9 | 43.3 | 20.3 |
| 39.2 to 41.8 | 0.6 | 3.6 | 9.1 | 16.4 | 24.8 | 11.3 |
| 41.8 to 44.4 | 0.8 | 5.0 | 12.2 | 22.1 | 31.4 | 14.6 |
| 44.4 to 47.0 | 0.3 | 1.9 | 5.3 | 10.4 | 13.4 | 6.4 |
| 47.0 to 49.6 | 0.5 | 3.0 | 8.1 | 14.3 | 19.8 | 9.2 |
| 49.6 to 52.3 | 0.4 | 2.1 | 5.4 | 10.3 | 15.6 | 6.6 |
| 52.3 to 54.9 | 0.3 | 1.6 | 4.3 | 7.3 | 10.0 | 4.7 |
| 54.9 to 57.5 | 0.3 | 1.6 | 4.4 | 8.2 | 11.3 | 5.1 |
| 57.5 to 60.1 | 0.1 | 0.4 | 1.0 | 2.0 | 2.8 | 1.2 |
| 60.1 to 62.7 | 0.1 | 0.4 | 1.1 | 2.0 | 3.3 | 1.3 |
| 62.7 to 65.3 | 0.1 | 0.9 | 2.4 | 4.3 | 6.3 | 2.6 |
| 65.3 to 67.9 | 0.1 | 0.7 | 1.8 | 3.1 | 4.7 | 1.9 |
| 67.9 to 70.5 | 0.1 | 0.7 | 1.7 | 3.3 | 4.9 | 2.0 |
| 70.5 to 73.2 | 0.1 | 0.4 | 1.2 | 2.4 | 2.8 | 1.3 |
| 73.2 to 75.8 | 0.1 | 0.5 | 1.1 | 2.0 | 3.3 | 1.3 |
| 75.8 to 78.4 | 0.5 | 2.7 | 6.6 | 11.3 | 18.0 | 7.3 |
| 78.4 to 81.0 | 0.2 | 1.3 | 3.7 | 6.0 | 9.4 | 3.9 |
| 81.0 to 83.6 | 0.2 | 0.9 | 2.3 | 4.1 | 6.1 | 2.5 |
| 83.6 to 86.2 | 0.1 | 0.4 | 1.1 | 2.3 | 3.0 | 1.3 |
| 86.2 to 88.8 | 0.1 | 0.4 | 1.1 | 2.2 | 3.2 | 1.3 |
| 88.8 to 91.4 | 0.1 | 0.6 | 1.3 | 2.3 | 3.9 | 1.5 |
| 91.4 to 94.1 | 0.1 | 0.8 | 1.5 | 3.0 | 5.1 | 1.9 |
| 94.1 to 96.7 | 0.0 | 0.3 | 0.6 | 1.3 | 1.5 | 0.7 |
| 96.7 to 99.3 | 0.1 | 1.6 | 3.4 | 5.6 | 9.2 | 3.7 |
| 99.3 to 101.9 | 0.0 | 0.5 | 1.0 | 1.9 | 3.5 | 1.3 |
| 101.9 to 104.5 | 0.0 | 0.1 | 0.4 | 0.6 | 0.6 | 0.3 |
| 104.5 to 107.1 | 0.1 | 0.4 | 0.8 | 2.4 | 2.8 | 1.2 |
| 107.1 to 109.7 | 0.4 | 2.6 | 6.4 | 11.0 | 17.5 | 7.0 |
| 109.7 to 112.3 | 0.4 | 1.8 | 3.9 | 8.1 | 11.7 | 4.7 |
| 112.3 to 115.0 | 0.4 | 1.3 | 3.4 | 6.0 | 8.7 | 3.6 |

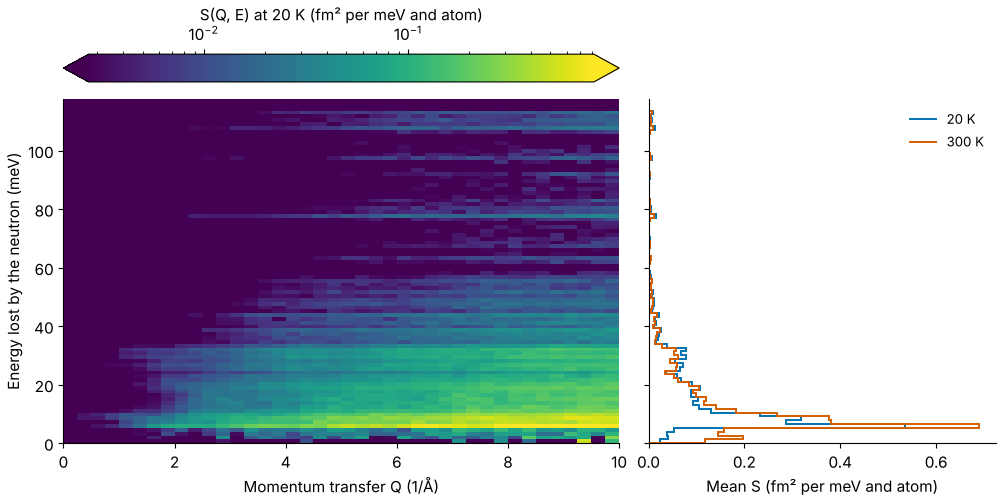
The coherent one-phonon scattering by a powder of S1 at 20 K (left, on a logarithmic scale), and its mean over Q from 2 to 10 1/Å at two temperatures (right). The speckle comes from sampling 100 vectors in each shell of Q.

These are the peaks of the mean spectrum at 20 K. A peak is a bin, 1.31 meV wide, that stands over three combined standard errors above the dip between it and any higher one. The search starts after the first bin that lies wholly above 0.1 THz, and at most the ten highest are listed.

| Energy (meV) | THz | S (fm² per meV and atom) | Standard error of S over ten batches of directions |
| --- | --- | --- | --- |
| 5.9 | 1.42 | 0.5345 | ±0.0117 |
| 8.5 | 2.05 | 0.3186 | ±0.0032 |
| 15.0 | 3.63 | 0.1025 | ±0.0025 |
| 18.9 | 4.58 | 0.1084 | ±0.0023 |
| 26.8 | 6.48 | 0.0718 | ±0.0017 |
| 29.4 | 7.11 | 0.0782 | ±0.0014 |
| 32.0 | 7.74 | 0.0781 | ±0.0015 |
| 38.5 | 9.32 | 0.0269 | ±0.0004 |
| 41.2 | 9.95 | 0.0162 | ±0.0006 |
| 43.8 | 10.58 | 0.0217 | ±0.0006 |

### Limits

As a test, six supercells were drawn from the harmonic phonons' own distribution of displacements, with zero-point motion. This is the rms force that the harmonic constants miss in them, as a share of the whole, at the first of 100, 300 and 600 K where it passes 40%. The test's supercell is smaller than the phonons', and has harmonic constants of its own. A large share need not shift an element's mean frequency much.

| T (K) | All atoms of S1 | O | Al | S | Cl | Ca |
| --- | --- | --- | --- | --- | --- | --- |
| 600 | 27% | 24% | 23% | 26% | 40% | 37% |

The bars cover the sampling alone. Incoherent scattering, absorption, scattering by several phonons and the modes' widths are left out, as is which Q and E an instrument can reach. For Cl in S1 40% of the rms force isn't harmonic at 600 K, so that element's motion is rough from there. No separate long-range electric term is added to the phonons, so the splitting of longitudinal from transverse optical modes is missing at Γ and rough near it.

## Powder patterns and thermal motion of polymorph S1

DFT here is VASP in r²SCAN+rVV10.

The phonons here are calculated in the learned interatomic potential that was used for the structure search.

A powder pattern is how a laboratory would recognise the phase. The lines' places follow from the cell by Bragg's law, λ = 2d sin θ, and their strengths from the structure factor F = Σ f·exp(−2π² g·U·g)·exp(2πi g·r), summed over the atoms. Here g is the reciprocal vector of length 1/d, r an atom's place, U its tensor of mean square displacements, and f its scattering strength. For X-rays f starts at the atomic number and falls with sin θ/λ, and for neutrons it's a fixed length, which doesn't grow with the atomic number. Both come from standard tables for neutral, natural atoms. The wavelength is set to λ = 1.5406 Å (copper Kα₁) throughout.

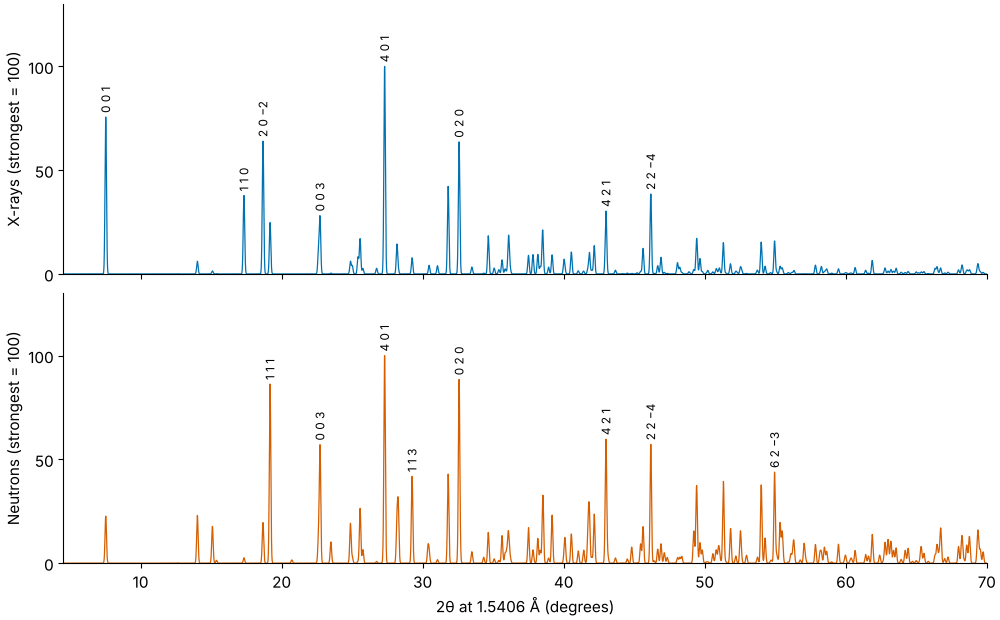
The calculated powder pattern of S1, for X-rays (top) and neutrons (bottom). Lines are given a full width of 0.12°, and some strong peaks are labelled, in the conventional cell of S1, by the reflection that adds the most at their top.

### Polymorph S1

DFT's static cell, in C2, has a = 14.045, b = 5.480 and c = 11.752 Å, with α = 90.0°, β = 96.1° and γ = 90.0°. The thermal strain comes from the learned potential's phonons in twelve strained cells. To first order it is the elastic compliance times Σ E·γ/V, where E is a mode's energy with its zero-point part, γ its Grüneisen tensor and V the volume. At 300 K that gives 0.27%, 0.22% and 0.36% along a, b and c. The cell then has a = 14.083, b = 5.492 and c = 11.794 Å, with α = 90.0°, β = 96.0° and γ = 90.0°, which is 0.9% larger in volume. The fractional coordinates are left as DFT's.

#### Thermal motion

An atom of mass m has U = Σ E·e·e*/(m·ω²), averaged over the mesh's wave vectors and summed over the branches, where E is a mode's energy with its zero-point part and e the atom's part of its eigenvector. These come from the learned potential's harmonic phonons, on a mesh of 14×10×6. A finite mesh misses a little of the longest waves' motion. At 300 K the distinct sites have the following, in Å², with B = 8π²U for the mean.

| Element and Wyckoff letter | x | y | z | Least U | Middle | Greatest | Mean U | B |
| --- | --- | --- | --- | --- | --- | --- | --- | --- |
| O c | 0.7294 | 0.1506 | 0.0459 | 0.0060 | 0.0096 | 0.0145 | 0.0100 | 0.79 |
| O c | 0.5877 | 0.5073 | 0.0047 | 0.0065 | 0.0076 | 0.0155 | 0.0099 | 0.78 |
| Al c | 0.7133 | 0.4688 | 0.0471 | 0.0059 | 0.0067 | 0.0097 | 0.0074 | 0.59 |
| Al a | 0.0000 | 0.7711 | 0.0000 | 0.0055 | 0.0094 | 0.0118 | 0.0089 | 0.70 |
| Al a | 0.0000 | 0.2422 | 0.0000 | 0.0054 | 0.0079 | 0.0120 | 0.0084 | 0.66 |
| S c | 0.7345 | 0.5617 | 0.2329 | 0.0075 | 0.0102 | 0.0181 | 0.0120 | 0.94 |
| S c | 0.9883 | 0.5079 | 0.8554 | 0.0083 | 0.0097 | 0.0141 | 0.0107 | 0.85 |
| Cl c | 0.9039 | 0.0501 | 0.3279 | 0.0105 | 0.0172 | 0.0575 | 0.0284 | 2.24 |
| Cl c | 0.8884 | 0.5587 | 0.5689 | 0.0104 | 0.0172 | 0.0604 | 0.0293 | 2.32 |
| Ca c | 0.7131 | 0.0571 | 0.2400 | 0.0083 | 0.0114 | 0.0142 | 0.0113 | 0.89 |
| Ca c | 0.5814 | 0.0504 | 0.6533 | 0.0105 | 0.0121 | 0.0143 | 0.0123 | 0.97 |

| T (K) | Mean U of O | Mean U of Al | Mean U of S | Mean U of Cl | Mean U of Ca |
| --- | --- | --- | --- | --- | --- |
| 0 | 0.0033 | 0.0023 | 0.0029 | 0.0048 | 0.0028 |
| 100 | 0.0047 | 0.0036 | 0.0047 | 0.0106 | 0.0047 |
| 200 | 0.0072 | 0.0057 | 0.0079 | 0.0196 | 0.0081 |
| 300 | 0.0099 | 0.0080 | 0.0113 | 0.0289 | 0.0118 |
| 400 | 0.0128 | 0.0105 | 0.0149 | 0.0383 | 0.0155 |
| 600 | 0.0188 | 0.0154 | 0.0221 | 0.0572 | 0.0231 |
| 900 | 0.0278 | 0.0229 | 0.0329 | 0.0856 | 0.0345 |

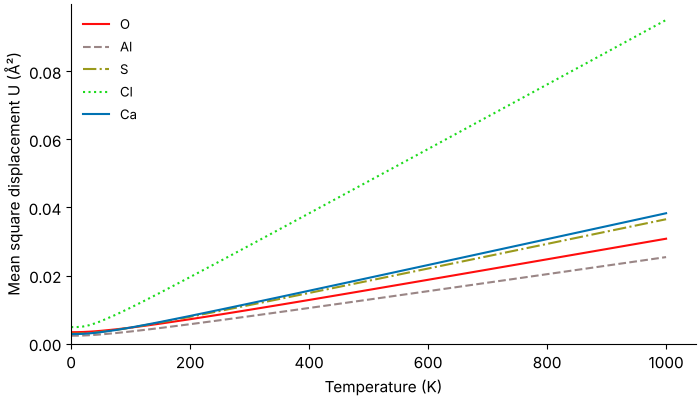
The harmonic mean square displacement along one direction in S1, averaged over directions and over each element's atoms. What remains at 0 K is zero-point motion.

#### The strongest X-ray line, worked through

For 4 0 1, d = 3.2638 Å, so 2θ = 27.30° and sin θ/λ = 0.1532 per Å. Each element's sum is over its atoms in the calculated cell of 20, and holds their phases and thermal factors.

| Element | f (electrons) | Sum, real part | Imaginary part |
| --- | --- | --- | --- |
| O | 6.42 | 0.687 | 0.000 |
| Al | 9.99 | 3.567 | 0.000 |
| S | 12.48 | 1.626 | 0.000 |
| Cl | 13.49 | 3.208 | 0.000 |
| Ca | 15.63 | 3.562 | 0.000 |

Adding f times each sum gives |F| = 159.3 electrons. The line's strength is |F|² times the number of equivalent reflections, 2, times the Lorentz and polarisation factor (1 + cos²2θ)/(sin²θ·cos θ) = 33.1. Neutrons have the same form without the factor 1 + cos²2θ.

#### Lines

From 2θ = 3.1° to 70°, 189 distinct reflections reach 1% of the strongest for X-rays or for neutrons. These are the 150 strongest. Reflections that overlap are listed apart.

| h k l | d (Å) | 2θ (°) | Equivalents | X-ray F (electrons) | X-ray strength (strongest = 100) | Neutron F (fm) | Neutron strength (strongest = 100) |
| --- | --- | --- | --- | --- | --- | --- | --- |
| 0 0 1 | 11.7300 | 7.53 | 2 | 37.1 | 75.6 | 9.2 | 22.7 |
| 2 0 −1 | 6.3088 | 14.03 | 2 | 19.8 | 6.1 | 17.2 | 23.1 |
| 0 0 2 | 5.8650 | 15.09 | 2 | 10.5 | 1.5 | 16.2 | 17.8 |
| 1 1 0 | 5.1131 | 17.33 | 4 | 43.1 | 37.8 | 5.0 | 2.6 |
| 1 1 −1 | 4.7536 | 18.65 | 4 | 13.2 | 3.0 | 6.1 | 3.3 |
| 2 0 −2 | 4.7459 | 18.68 | 2 | 84.0 | 61.4 | 19.5 | 16.8 |
| 1 1 1 | 4.6233 | 19.18 | 4 | 38.8 | 24.8 | 32.0 | 86.8 |
| 1 1 −2 | 3.9286 | 22.61 | 4 | 30.7 | 11.0 | 13.9 | 11.9 |
| 0 0 3 | 3.9100 | 22.72 | 2 | 68.1 | 26.9 | 43.0 | 56.1 |
| 1 1 2 | 3.7837 | 23.49 | 4 | 6.0 | 0.4 | 13.4 | 10.3 |
| 2 0 −3 | 3.5758 | 24.88 | 2 | 35.5 | 6.0 | 27.4 | 19.2 |
| 3 1 0 | 3.5573 | 25.01 | 4 | 20.2 | 3.9 | 7.4 | 2.7 |
| 4 0 0 | 3.5018 | 25.41 | 2 | 42.0 | 8.1 | 5.6 | 0.8 |
| 3 1 −1 | 3.4816 | 25.56 | 4 | 43.2 | 16.9 | 23.4 | 26.5 |
| 4 0 −1 | 3.4553 | 25.76 | 2 | 24.5 | 2.7 | 16.6 | 6.6 |
| 3 1 1 | 3.3317 | 26.74 | 4 | 18.2 | 2.7 | 4.1 | 0.8 |
| 4 0 1 | 3.2638 | 27.30 | 2 | 159.3 | 100.0 | 68.4 | 100.0 |
| 1 1 −3 | 3.1644 | 28.18 | 4 | 43.6 | 14.0 | 22.2 | 19.8 |
| 3 1 −2 | 3.1543 | 28.27 | 4 | 15.3 | 1.7 | 25.7 | 26.5 |
| 1 1 3 | 3.0506 | 29.25 | 4 | 33.9 | 7.8 | 33.5 | 42.1 |
| 3 1 2 | 2.9401 | 30.38 | 4 | 3.7 | 0.1 | 14.4 | 7.3 |
| 0 0 4 | 2.9325 | 30.46 | 2 | 36.4 | 4.1 | 17.6 | 5.4 |
| 4 0 2 | 2.8779 | 31.05 | 2 | 36.3 | 4.0 | 10.0 | 1.7 |
| 2 0 −4 | 2.8110 | 31.81 | 2 | 121.8 | 42.2 | 51.9 | 43.1 |
| 0 2 0 | 2.7460 | 32.58 | 2 | 152.9 | 63.1 | 74.6 | 85.3 |
| 3 1 −3 | 2.7415 | 32.64 | 4 | 14.2 | 1.1 | 14.5 | 6.4 |
| 0 2 1 | 2.6737 | 33.49 | 4 | 25.5 | 3.3 | 13.8 | 5.5 |
| 2 0 4 | 2.6101 | 34.33 | 2 | 12.4 | 0.4 | 14.3 | 2.8 |
| 1 1 −4 | 2.5865 | 34.65 | 4 | 62.4 | 18.4 | 23.3 | 14.9 |
| 2 2 0 | 2.5565 | 35.07 | 4 | 24.7 | 2.8 | 8.8 | 2.1 |
| 3 1 3 | 2.5333 | 35.40 | 4 | 21.5 | 2.1 | 7.2 | 1.4 |
| 2 2 −1 | 2.5178 | 35.63 | 4 | 39.1 | 6.8 | 22.6 | 13.3 |
| 1 1 4 | 2.5032 | 35.84 | 4 | 23.2 | 2.4 | 13.3 | 4.5 |
| 5 1 0 | 2.4955 | 35.96 | 4 | 13.2 | 0.8 | 14.4 | 5.3 |
| 5 1 −1 | 2.4882 | 36.07 | 4 | 19.6 | 1.7 | 21.4 | 11.6 |
| 0 2 2 | 2.4869 | 36.09 | 4 | 57.1 | 14.1 | 8.8 | 2.0 |
| 4 0 3 | 2.4835 | 36.14 | 2 | 46.8 | 4.7 | 18.4 | 4.3 |
| 2 2 1 | 2.4784 | 36.22 | 4 | 20.0 | 1.7 | 9.1 | 2.1 |
| 5 1 1 | 2.3962 | 37.50 | 4 | 47.5 | 9.0 | 26.9 | 17.1 |
| 2 2 −2 | 2.3768 | 37.82 | 4 | 45.7 | 8.1 | 14.5 | 4.9 |
| 3 1 −4 | 2.3562 | 38.16 | 4 | 49.6 | 9.4 | 22.9 | 12.0 |
| 0 0 5 | 2.3460 | 38.34 | 2 | 42.8 | 3.5 | 23.3 | 6.2 |
| 6 0 −1 | 2.3366 | 38.50 | 2 | 89.4 | 15.0 | 26.9 | 8.2 |
| 6 0 0 | 2.3345 | 38.53 | 2 | 62.7 | 7.4 | 48.2 | 26.1 |
| 2 2 2 | 2.3117 | 38.93 | 4 | 29.9 | 3.3 | 10.6 | 2.5 |
| 2 0 −5 | 2.2976 | 39.18 | 2 | 71.4 | 9.2 | 46.2 | 23.3 |
| 6 0 −2 | 2.2509 | 40.02 | 2 | 62.2 | 6.6 | 16.4 | 2.8 |
| 0 2 3 | 2.2472 | 40.09 | 4 | 17.5 | 1.0 | 22.5 | 10.6 |
| 5 1 2 | 2.2233 | 40.54 | 4 | 56.2 | 10.6 | 26.2 | 14.1 |
| 5 1 −3 | 2.1979 | 41.03 | 4 | 21.6 | 1.5 | 17.1 | 5.9 |
| 2 2 −3 | 2.1779 | 41.43 | 4 | 15.2 | 0.7 | 16.2 | 5.2 |
| 1 1 −5 | 2.1636 | 41.71 | 4 | 26.2 | 2.1 | 22.5 | 9.9 |
| 4 2 0 | 2.1609 | 41.77 | 4 | 7.2 | 0.2 | 25.8 | 13.0 |
| 2 0 5 | 2.1580 | 41.83 | 2 | 80.5 | 10.1 | 44.2 | 19.0 |
| 4 2 −1 | 2.1498 | 41.99 | 4 | 23.8 | 1.8 | 11.8 | 2.7 |
| 4 0 4 | 2.1414 | 42.17 | 2 | 94.4 | 13.6 | 49.8 | 23.8 |
| 6 0 −3 | 2.1029 | 42.98 | 2 | 78.6 | 9.1 | 48.9 | 22.1 |
| 4 2 1 | 2.1012 | 43.01 | 4 | 84.7 | 21.0 | 45.4 | 38.2 |
| 6 0 2 | 2.0955 | 43.14 | 2 | 6.3 | 0.1 | 18.2 | 3.1 |
| 4 2 −2 | 2.0712 | 43.67 | 4 | 25.2 | 1.8 | 11.8 | 2.5 |
| 5 1 3 | 2.0205 | 44.82 | 4 | 10.1 | 0.3 | 21.2 | 7.7 |
| 5 1 −4 | 1.9938 | 45.46 | 4 | 21.8 | 1.2 | 23.5 | 9.3 |
| 4 2 2 | 1.9867 | 45.63 | 4 | 69.3 | 12.3 | 32.5 | 17.7 |
| 2 2 −4 | 1.9643 | 46.18 | 4 | 124.2 | 38.5 | 59.3 | 57.5 |
| 4 2 −3 | 1.9448 | 46.67 | 4 | 40.5 | 4.0 | 20.6 | 6.8 |
| 2 0 −6 | 1.9358 | 46.90 | 2 | 81.6 | 8.0 | 34.3 | 9.4 |
| 6 0 −4 | 1.9266 | 47.13 | 2 | 25.3 | 0.8 | 25.3 | 5.1 |
| 6 0 3 | 1.9186 | 47.34 | 2 | 15.3 | 0.3 | 18.9 | 2.8 |
| 2 2 4 | 1.8918 | 48.05 | 4 | 35.2 | 2.8 | 6.9 | 0.7 |
| 3 1 5 | 1.8909 | 48.08 | 4 | 35.0 | 2.8 | 11.7 | 2.1 |
| 7 1 −1 | 1.8854 | 48.23 | 4 | 37.9 | 3.2 | 13.7 | 2.9 |
| 7 1 0 | 1.8801 | 48.37 | 4 | 18.9 | 0.8 | 14.6 | 3.2 |
| 1 1 −6 | 1.8496 | 49.22 | 4 | 31.3 | 2.1 | 32.6 | 15.6 |
| 7 1 −2 | 1.8435 | 49.40 | 4 | 52.7 | 5.9 | 34.8 | 17.7 |
| 4 2 3 | 1.8419 | 49.44 | 4 | 76.8 | 12.6 | 40.1 | 23.5 |
| 2 0 6 | 1.8343 | 49.66 | 2 | 83.9 | 7.4 | 37.0 | 9.9 |
| 7 1 1 | 1.8287 | 49.82 | 4 | 23.7 | 1.2 | 21.0 | 6.3 |
| 1 1 6 | 1.8034 | 50.57 | 4 | 22.3 | 1.0 | 18.1 | 4.6 |
| 4 2 −4 | 1.7954 | 50.81 | 4 | 32.0 | 2.1 | 18.8 | 4.9 |
| 1 3 1 | 1.7902 | 50.97 | 4 | 19.1 | 0.7 | 21.4 | 6.3 |
| 4 0 −6 | 1.7879 | 51.04 | 2 | 51.2 | 2.6 | 25.1 | 4.4 |
| 6 2 −1 | 1.7795 | 51.30 | 4 | 49.8 | 4.9 | 18.3 | 4.6 |
| 6 2 0 | 1.7786 | 51.33 | 4 | 73.9 | 10.7 | 51.0 | 35.6 |
| 7 1 −3 | 1.7630 | 51.82 | 4 | 42.8 | 3.5 | 21.9 | 6.5 |
| 2 2 −5 | 1.7621 | 51.84 | 4 | 28.2 | 1.5 | 28.4 | 10.8 |
| 8 0 0 | 1.7509 | 52.20 | 2 | 35.4 | 1.2 | 22.8 | 3.5 |
| 7 1 2 | 1.7416 | 52.50 | 4 | 6.8 | 0.1 | 12.9 | 2.2 |
| 1 3 −2 | 1.7407 | 52.53 | 4 | 20.8 | 0.8 | 19.7 | 5.1 |
| 6 0 4 | 1.7404 | 52.54 | 2 | 30.0 | 0.8 | 33.7 | 7.5 |
| 6 2 1 | 1.7383 | 52.61 | 4 | 29.4 | 1.6 | 12.6 | 2.1 |
| 1 3 2 | 1.7275 | 52.96 | 4 | 6.3 | 0.1 | 16.7 | 3.6 |
| 3 3 0 | 1.7044 | 53.74 | 4 | 30.2 | 1.6 | 15.2 | 3.0 |
| 2 2 5 | 1.6968 | 54.00 | 4 | 88.8 | 13.8 | 49.3 | 30.6 |
| 3 3 −1 | 1.6958 | 54.03 | 4 | 32.9 | 1.9 | 26.0 | 8.5 |
| 4 2 4 | 1.6886 | 54.28 | 4 | 46.4 | 3.7 | 31.2 | 12.2 |
| 6 2 −3 | 1.6696 | 54.95 | 4 | 94.0 | 14.8 | 58.6 | 42.1 |
| 6 2 2 | 1.6659 | 55.08 | 4 | 25.4 | 1.1 | 16.6 | 3.4 |
| 3 1 6 | 1.6588 | 55.34 | 4 | 46.6 | 3.6 | 39.5 | 18.9 |
| 1 3 −3 | 1.6550 | 55.48 | 4 | 36.9 | 2.2 | 31.0 | 11.6 |
| 3 3 −2 | 1.6535 | 55.53 | 4 | 24.7 | 1.0 | 21.5 | 5.6 |
| 1 3 3 | 1.6381 | 56.10 | 4 | 9.5 | 0.1 | 18.4 | 4.0 |
| 7 1 3 | 1.6333 | 56.28 | 4 | 10.1 | 0.2 | 22.6 | 6.0 |
| 8 0 2 | 1.6319 | 56.33 | 2 | 44.7 | 1.6 | 33.5 | 6.6 |
| 5 1 −6 | 1.6132 | 57.04 | 4 | 2.7 | 0.0 | 28.4 | 9.3 |
| 1 1 −7 | 1.6106 | 57.15 | 4 | 7.4 | 0.1 | 13.7 | 2.2 |
| 2 0 7 | 1.5927 | 57.85 | 2 | 73.3 | 4.0 | 38.7 | 8.5 |
| 3 3 −3 | 1.5845 | 58.17 | 4 | 16.1 | 0.4 | 21.2 | 5.0 |
| 2 2 −6 | 1.5822 | 58.27 | 4 | 38.7 | 2.2 | 17.1 | 3.3 |
| 6 2 −4 | 1.5772 | 58.47 | 4 | 13.9 | 0.3 | 13.5 | 2.0 |
| 4 0 −7 | 1.5767 | 58.49 | 2 | 8.9 | 0.1 | 26.8 | 4.0 |
| 6 2 3 | 1.5727 | 58.65 | 4 | 38.9 | 2.2 | 22.2 | 5.4 |
| 1 3 −4 | 1.5529 | 59.48 | 4 | 42.3 | 2.5 | 29.1 | 9.2 |
| 4 2 5 | 1.5409 | 59.99 | 4 | 5.9 | 0.0 | 16.0 | 2.7 |
| 2 2 6 | 1.5253 | 60.66 | 4 | 47.9 | 3.1 | 24.1 | 6.1 |
| 5 3 1 | 1.5086 | 61.41 | 4 | 36.7 | 1.8 | 20.0 | 4.1 |
| 9 1 −1 | 1.5043 | 61.60 | 4 | 13.1 | 0.2 | 14.9 | 2.3 |
| 3 3 −4 | 1.4985 | 61.87 | 4 | 31.2 | 1.2 | 17.7 | 3.2 |
| 4 2 −6 | 1.4983 | 61.88 | 4 | 63.0 | 5.1 | 29.9 | 9.1 |
| 9 1 0 | 1.4974 | 61.92 | 4 | 13.8 | 0.2 | 14.7 | 2.2 |
| 9 1 −2 | 1.4869 | 62.40 | 4 | 6.3 | 0.0 | 19.7 | 3.9 |
| 8 0 −5 | 1.4788 | 62.79 | 2 | 67.3 | 2.8 | 44.4 | 9.8 |
| 6 2 −5 | 1.4747 | 62.98 | 4 | 9.6 | 0.1 | 17.6 | 3.1 |
| 5 1 6 | 1.4742 | 63.01 | 4 | 31.8 | 1.2 | 28.9 | 8.3 |
| 6 2 4 | 1.4700 | 63.20 | 4 | 41.6 | 2.1 | 31.9 | 10.1 |
| 2 0 −8 | 1.4660 | 63.40 | 2 | 39.7 | 1.0 | 33.7 | 5.6 |
| 5 3 2 | 1.4625 | 63.57 | 4 | 30.5 | 1.1 | 19.9 | 3.9 |
| 8 2 −2 | 1.4623 | 63.57 | 4 | 36.8 | 1.6 | 19.0 | 3.5 |
| 8 2 1 | 1.4491 | 64.22 | 4 | 16.3 | 0.3 | 22.1 | 4.7 |
| 1 3 −5 | 1.4451 | 64.42 | 4 | 31.7 | 1.2 | 27.3 | 7.2 |
| 6 0 6 | 1.4276 | 65.31 | 2 | 20.2 | 0.2 | 29.7 | 4.2 |
| 7 1 −6 | 1.4265 | 65.37 | 4 | 20.3 | 0.5 | 20.2 | 3.8 |
| 8 2 −3 | 1.4230 | 65.55 | 4 | 29.8 | 1.0 | 21.3 | 4.3 |
| 10 0 −1 | 1.4082 | 66.33 | 2 | 69.1 | 2.6 | 28.7 | 3.8 |
| 4 0 −8 | 1.4055 | 66.47 | 2 | 73.9 | 3.0 | 36.9 | 6.3 |
| 8 2 2 | 1.4029 | 66.61 | 4 | 17.7 | 0.3 | 19.7 | 3.6 |
| 10 0 0 | 1.4007 | 66.72 | 2 | 71.8 | 2.8 | 52.2 | 12.5 |
| 5 3 3 | 1.4000 | 66.76 | 4 | 5.2 | 0.0 | 22.8 | 4.7 |
| 5 3 −4 | 1.3911 | 67.25 | 4 | 26.7 | 0.8 | 16.7 | 2.5 |
| 2 2 7 | 1.3777 | 67.99 | 4 | 38.8 | 1.6 | 23.7 | 5.0 |
| 8 0 −6 | 1.3774 | 68.01 | 2 | 28.8 | 0.4 | 26.7 | 3.2 |
| 10 0 1 | 1.3741 | 68.19 | 2 | 46.1 | 1.1 | 32.5 | 4.7 |
| 0 4 0 | 1.3730 | 68.25 | 2 | 85.1 | 3.8 | 49.4 | 10.8 |
| 8 2 −4 | 1.3677 | 68.56 | 4 | 28.8 | 0.9 | 15.3 | 2.1 |
| 4 2 −7 | 1.3673 | 68.58 | 4 | 22.0 | 0.5 | 26.7 | 6.3 |
| 10 0 −3 | 1.3644 | 68.74 | 2 | 32.9 | 0.6 | 38.4 | 6.5 |
| 0 4 1 | 1.3637 | 68.79 | 4 | 39.3 | 1.6 | 29.4 | 7.6 |
| 9 1 3 | 1.3539 | 69.36 | 4 | 63.6 | 4.1 | 38.0 | 12.6 |
| 7 3 −1 | 1.3527 | 69.43 | 4 | 39.4 | 1.6 | 26.2 | 6.0 |
| 7 3 0 | 1.3507 | 69.54 | 4 | 32.9 | 1.1 | 26.8 | 6.2 |
| 2 4 0 | 1.3474 | 69.74 | 4 | 27.5 | 0.8 | 25.2 | 5.5 |

### Limits

As a test, six supercells were drawn from the harmonic phonons' own distribution of displacements, with zero-point motion. This is the rms force that the harmonic constants miss in them, as a share of the whole, at the first of 100, 300 and 600 K where it passes 40%. The test's supercell is smaller than the phonons', and has harmonic constants of its own. A large share need not shift an element's mean frequency much.

| T (K) | All atoms of S1 | O | Al | S | Cl | Ca |
| --- | --- | --- | --- | --- | --- | --- |
| 600 | 27% | 24% | 23% | 26% | 40% | 37% |

Texture, absorption, anomalous scattering and diffuse scattering are left out. For Cl in S1 40% of the rms force isn't harmonic at 600 K, so that element's motion is rough from there. No separate long-range electric term is added to the phonons, so the splitting of longitudinal from transverse optical modes is missing at Γ and rough near it.

## Local structure and the atoms' vibrations of polymorph S1

The phonons here are calculated in the learned interatomic potential that was used for the structure search.

Total scattering and X-ray absorption fine structure see distances between atoms, blurred by vibration. Neighbours tend to move together, so the blur is less than their separate motions would give. For two atoms joined by the unit vector d, the mean square relative displacement is σ² = d·U₁·d + d·U₂·d − 2⟨(d·u₁)(d·u₂)⟩, where U is an atom's own mean square displacement and the last term is summed over all the phonons with their phases.

### Polymorph S1

The phonons are the learned potential's, from a supercell of 1580 atoms and a mesh of 14×10×6 wave vectors. Distances are those of its static structure, with no thermal expansion.

#### Near contacts

Each row is a set of contacts that symmetry makes equal, in the first shell of its two elements. Two elements are listed if their shortest distance is within 1.25 times the larger of their nearest-neighbour distances. A shell ends at the widest gap in their distances that begins within 1.35 times the shortest. σ² is in Å². The last column is the share of the two atoms' separate motion at 300 K that their moving together removes.

| Pair | Length (Å) | In the primitive cell | σ² at 20 K | σ² at 100 K | σ² at 200 K | σ² at 300 K | σ² at 450 K | σ² at 600 K | Correlation |
| --- | --- | --- | --- | --- | --- | --- | --- | --- | --- |
| Al–O | 1.735 | 2 | 0.0021 | 0.0021 | 0.0022 | 0.0023 | 0.0026 | 0.0031 | 83% |
| Al–O | 1.755 | 2 | 0.0023 | 0.0023 | 0.0023 | 0.0025 | 0.0029 | 0.0034 | 80% |
| Al–O | 1.775 | 2 | 0.0024 | 0.0024 | 0.0024 | 0.0026 | 0.0031 | 0.0037 | 80% |
| Al–O | 1.779 | 2 | 0.0024 | 0.0024 | 0.0025 | 0.0027 | 0.0032 | 0.0038 | 82% |
| Al–O | 1.797 | 2 | 0.0024 | 0.0024 | 0.0025 | 0.0028 | 0.0033 | 0.0040 | 80% |
| Ca–O | 2.383 | 2 | 0.0045 | 0.0049 | 0.0064 | 0.0084 | 0.0117 | 0.0152 | 61% |
| Al–S | 2.218 | 2 | 0.0024 | 0.0025 | 0.0027 | 0.0032 | 0.0041 | 0.0051 | 83% |
| Al–S | 2.227 | 2 | 0.0025 | 0.0025 | 0.0028 | 0.0033 | 0.0042 | 0.0053 | 82% |
| Al–S | 2.228 | 2 | 0.0025 | 0.0026 | 0.0028 | 0.0033 | 0.0043 | 0.0054 | 83% |
| Ca–S | 2.735 | 2 | 0.0034 | 0.0036 | 0.0048 | 0.0063 | 0.0088 | 0.0115 | 62% |
| Ca–S | 2.783 | 2 | 0.0036 | 0.0040 | 0.0053 | 0.0072 | 0.0101 | 0.0132 | 58% |
| Ca–S | 2.787 | 2 | 0.0040 | 0.0044 | 0.0062 | 0.0084 | 0.0119 | 0.0156 | 68% |
| Ca–S | 2.850 | 2 | 0.0039 | 0.0045 | 0.0064 | 0.0088 | 0.0126 | 0.0165 | 59% |
| Ca–S | 2.943 | 2 | 0.0049 | 0.0058 | 0.0088 | 0.0123 | 0.0178 | 0.0234 | 56% |
| Ca–Cl | 2.696 | 2 | 0.0037 | 0.0040 | 0.0054 | 0.0073 | 0.0104 | 0.0136 | 66% |
| Ca–Cl | 2.755 | 4 | 0.0041 | 0.0047 | 0.0068 | 0.0094 | 0.0135 | 0.0177 | 59% |
| Ca–Cl | 2.761 | 2 | 0.0044 | 0.0050 | 0.0073 | 0.0102 | 0.0147 | 0.0193 | 68% |
| Ca–Cl | 2.778 | 2 | 0.0041 | 0.0048 | 0.0069 | 0.0095 | 0.0136 | 0.0179 | 58% |
| Ca–Cl | 2.779 | 2 | 0.0045 | 0.0052 | 0.0078 | 0.0108 | 0.0156 | 0.0205 | 65% |

Where a shell is narrow, a measurement sees its thermal σ² and the static variance of its lengths added together. By kind, and split at any gap of over 0.2 Å, these are:

| Pair | Contacts in the primitive cell | Mean length (Å) | Static variance (Å²) | Thermal σ² at 20 K (Å²) | At 300 K | Range of lengths (Å) | Range of σ² at 300 K |
| --- | --- | --- | --- | --- | --- | --- | --- |
| Al–O | 10 | 1.768 | 0.0005 | 0.0023 | 0.0026 | 1.735 to 1.797 | 0.0023 to 0.0028 |
| Ca–O | 2 | 2.383 | 0.0000 | 0.0045 | 0.0084 | 2.383 to 2.383 | 0.0084 to 0.0084 |
| Al–S | 6 | 2.224 | 0.0000 | 0.0025 | 0.0032 | 2.218 to 2.228 | 0.0032 to 0.0033 |
| Ca–S | 10 | 2.820 | 0.0051 | 0.0039 | 0.0086 | 2.735 to 2.943 | 0.0063 to 0.0123 |
| Ca–Cl | 12 | 2.754 | 0.0008 | 0.0042 | 0.0094 | 2.696 to 2.779 | 0.0073 to 0.0108 |

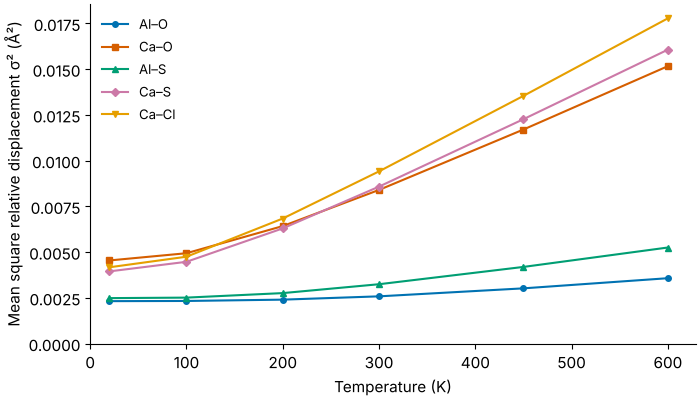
The mean σ² of each kind of near contact in S1. A stiff bond has a small value that rises slowly.

#### Pair distribution

Every pair within 13.5 Å adds a Gaussian of variance σ² at its distance. With ρᵢⱼ(r) the pairs of two elements per Å and per atom, each counted from both of its atoms, ρ the atoms per Å³ and w an element's weight, G(r) = Σ wᵢ·wⱼ·ρᵢⱼ(r)/(⟨w⟩²·r) − 4πr·ρ. Here ρ = 1/22.561. For X-rays w is taken as the atomic number, and for neutrons it is the natural element's scattering length in pymatgen's table. At 300 K, in 1/Å²:

| r (Å) | X-rays | neutrons |
| --- | --- | --- |
| 1.20 | −0.67 | −0.67 |
| 1.30 | −0.72 | −0.72 |
| 1.40 | −0.78 | −0.78 |
| 1.50 | −0.84 | −0.84 |
| 1.60 | −0.87 | −0.87 |
| 1.70 | 0.02 | 0.51 |
| 1.80 | 0.59 | 1.41 |
| 1.90 | −0.95 | −0.89 |
| 2.00 | −1.11 | −1.11 |
| 2.10 | −0.99 | −1.10 |
| 2.20 | 0.47 | −0.56 |
| 2.30 | −0.37 | −0.75 |
| 2.40 | −1.00 | −0.74 |
| 2.50 | −1.01 | −0.84 |
| 2.60 | −0.07 | −0.25 |
| 2.70 | 2.27 | 1.79 |
| 2.80 | 2.89 | 2.36 |
| 2.90 | 0.72 | 0.35 |
| 3.00 | −0.80 | −0.80 |
| 3.10 | −0.77 | −0.90 |
| 3.20 | −0.40 | −0.80 |
| 3.30 | −0.58 | −0.86 |
| 3.40 | −0.41 | −0.58 |
| 3.50 | −0.65 | −0.59 |
| 3.60 | −0.70 | −0.55 |
| 3.70 | −0.54 | −0.21 |
| 3.80 | −0.32 | 0.24 |
| 3.90 | 0.27 | 0.84 |
| 4.00 | 1.00 | 1.26 |
| 4.10 | 1.34 | 1.31 |
| 4.20 | 1.24 | 1.11 |
| 4.30 | 1.14 | 0.76 |
| 4.40 | 0.79 | 0.33 |
| 4.50 | −0.12 | −0.37 |
| 4.60 | −0.69 | −0.73 |
| 4.70 | −0.80 | −0.72 |
| 4.80 | −1.03 | −0.68 |
| 4.90 | −1.16 | −0.64 |
| 5.00 | −0.92 | −0.45 |
| 5.10 | −0.53 | −0.19 |
| 5.20 | −0.03 | 0.06 |
| 5.30 | 0.68 | 0.55 |
| 5.40 | 1.38 | 1.17 |
| 5.50 | 1.11 | 0.94 |
| 5.60 | −0.02 | −0.09 |
| 5.70 | −0.60 | −0.65 |
| 5.80 | −0.57 | −0.67 |
| 5.90 | −0.05 | −0.28 |
| 6.00 | 0.56 | 0.23 |
| 6.10 | 0.78 | 0.34 |
| 6.20 | 0.47 | 0.13 |
| 6.30 | 0.02 | −0.13 |
| 6.40 | −0.17 | −0.32 |
| 6.50 | −0.32 | −0.53 |
| 6.60 | −0.37 | −0.56 |
| 6.70 | −0.23 | −0.32 |
| 6.80 | −0.01 | 0.12 |
| 6.90 | 0.08 | 0.47 |
| 7.00 | 0.04 | 0.60 |
| 7.10 | 0.07 | 0.73 |
| 7.20 | 0.18 | 0.73 |
| 7.30 | 0.33 | 0.57 |
| 7.40 | 0.45 | 0.45 |
| 7.50 | 0.55 | 0.53 |
| 7.60 | 0.44 | 0.43 |
| 7.70 | −0.03 | −0.10 |
| 7.80 | −0.50 | −0.65 |
| 7.90 | −0.81 | −0.96 |
| 8.00 | −0.87 | −0.93 |

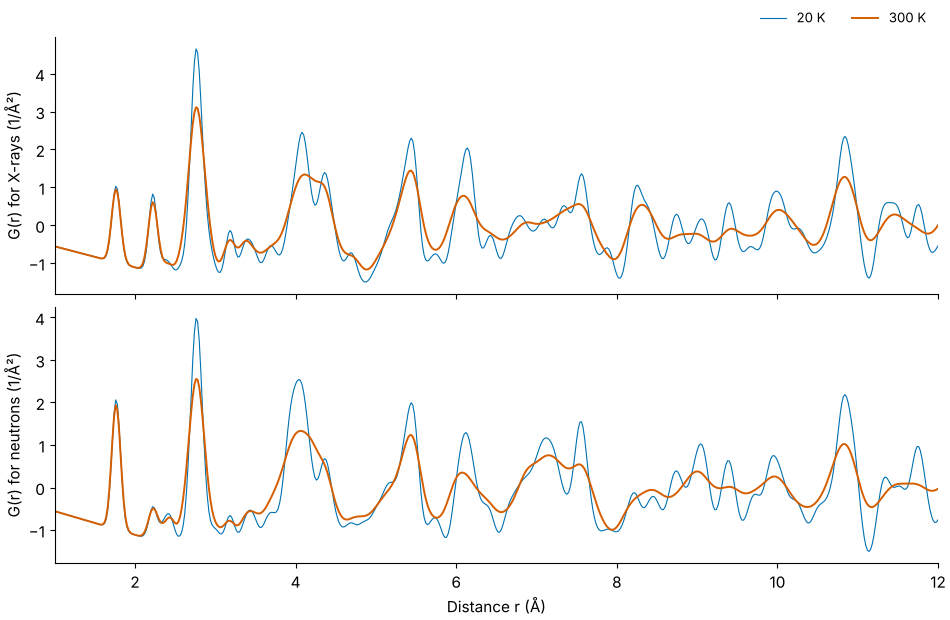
The reduced pair distribution function of S1 at 20 and 300 K, weighted for X-rays and for neutrons. The peaks' widths come from harmonic vibration alone, with no instrument's blur.

#### Kinetic energies and isotopes

An atom's kinetic energy K is half of its share of every mode's energy, and its mean force constant is its mass times its mean square angular frequency. K exceeds the classical 3kT/2 by an amount that, when hot, goes as the force constant over the mass, so among one element's sites the stiffest draws the heavy isotopes most. Modes too soft to count elsewhere are given their classical energy here. For a nominal isotope one unit heavier than the element's mean mass m, whether or not it has one, ln β = (K/kT − 3/2)/(m + 1), to first order in the mass. For the first site below at 300 K that is (57.042/25.852 − 1.5)/(16.00 + 1) = 41.56×10⁻³. Between two phases at equilibrium the difference of their 1000 ln β is the vibrational part of the fractionation, per thousand. In the heaviest elements the nucleus's size matters more.

| Element | Atoms | Nearest neighbour (Å) | K at 20 K (meV) | K at 300 K | K at 600 K | Force constant (N/m) | 1000 ln β at 300 K | At 600 K |
| --- | --- | --- | --- | --- | --- | --- | --- | --- |
| O | 2 | 1.735 | 43.867 | 57.042 | 87.899 | 276 | 41.56 | 11.77 |
| O | 2 | 1.775 | 48.697 | 60.409 | 89.855 | 329 | 49.22 | 13.99 |
| Al | 2 | 1.735 | 41.757 | 55.019 | 86.526 | 399 | 22.45 | 6.20 |
| Al | 1 | 1.779 | 38.005 | 52.935 | 85.302 | 343 | 19.57 | 5.35 |
| Al | 1 | 1.775 | 38.049 | 52.811 | 85.227 | 340 | 19.40 | 5.30 |
| S | 2 | 2.228 | 22.434 | 43.887 | 80.202 | 136 | 5.98 | 1.55 |
| S | 2 | 2.218 | 24.649 | 45.073 | 80.850 | 170 | 7.37 | 1.93 |
| Cl | 2 | 2.755 | 12.968 | 40.589 | 78.473 | 52 | 1.92 | 0.49 |
| Cl | 2 | 2.696 | 13.044 | 40.640 | 78.500 | 53 | 1.98 | 0.50 |
| Ca | 2 | 2.383 | 18.060 | 41.933 | 79.165 | 103 | 2.97 | 0.76 |
| Ca | 2 | 2.696 | 17.304 | 41.670 | 79.026 | 94 | 2.72 | 0.69 |

### Limits

As a test, six supercells were drawn from the harmonic phonons' own distribution of displacements, with zero-point motion. This is the rms force that the harmonic constants miss in them, as a share of the whole, at the first of 100, 300 and 600 K where it passes 40%. The test's supercell is smaller than the phonons', and has harmonic constants of its own. A large share need not shift an element's mean frequency much.

| T (K) | All atoms of S1 | O | Al | S | Cl | Ca |
| --- | --- | --- | --- | --- | --- | --- |
| 600 | 27% | 24% | 23% | 26% | 40% | 37% |

The motion is harmonic, so the peaks are symmetric. These values have no error bar of their own. For Cl in S1 40% of the rms force isn't harmonic at 600 K, so that element's motion is rough from there. No separate long-range electric term is added to the phonons, so the splitting of longitudinal from transverse optical modes is missing at Γ and rough near it.
